# Simulated properties of MgGa2Ge20, polymorph F3

MgGa2Ge20 is treated as an alloy, with no charges. A structure search gave the polymorphs and their orderings their names. “The learned potential” is the interatomic potential of that search. These logs supplement a report on the compound, whose other calculations supply the inputs that aren't derived here.

F3-1, one ordering of polymorph F3, as partly relaxed in r²SCAN+rVV10 with no U, in fractional coordinates:
P-6m2; a 4.024, b 4.024, c 73.091, α 90.0, β 90.0, γ 120.0
Mg 1f 0.667 0.333 0.500
Mg 1c 0.333 0.667 0.000
Ga 2i 0.667 0.333 0.465
Ga 2g 0.000 0.000 0.969
Ge 2g 0.000 0.000 0.165
Ge 2g 0.000 0.000 0.254
Ge 2i 0.667 0.333 0.332
Ge 2g 0.000 0.000 0.388
Ge 2h 0.333 0.667 0.479
Ge 2i 0.667 0.333 0.568
Ge 2h 0.333 0.667 0.377
Ge 2g 0.000 0.000 0.421
Ge 2i 0.667 0.333 0.154
Ge 2g 0.000 0.000 0.288
Ge 2h 0.333 0.667 0.243
Ge 2h 0.333 0.667 0.209
Ge 2g 0.000 0.000 0.198
Ge 2h 0.333 0.667 0.343
Ge 2i 0.667 0.333 0.299
Ge 2h 0.333 0.667 0.891
Ge 2i 0.667 0.333 0.981
Ge 2g 0.000 0.000 0.064
Ge 2i 0.667 0.333 0.880
Ge 2h 0.333 0.667 0.925
Mg has 8 or 12 neighbours at 2.54–3.23 Å; Ga has 4 or 5 neighbours at 2.42–2.54 Å; Ge has 4 to 7 neighbours at 2.42–2.80 Å.

F3-5, an ordering of polymorph F3, as partly relaxed in r²SCAN+rVV10 with no U, in fractional coordinates:
P1; a 4.029, b 4.029, c 73.149, α 90.0, β 90.0, γ 120.0
Mg 0.668 0.334 0.500
Mg 0.334 0.671 0.000
Ga 0.335 0.668 0.476
Ga 0.666 0.335 0.535
Ga 0.667 0.336 0.021
Ga 0.001 0.005 0.969
Ge 0.996 0.011 0.836
Ge 0.993 0.013 0.746
Ge 0.662 0.344 0.668
Ge 0.995 0.006 0.613
Ge 0.333 0.668 0.520
Ge 0.671 0.330 0.432
Ge 0.662 0.337 0.568
Ge 0.328 0.673 0.624
Ge 0.996 0.003 0.579
Ge 0.669 0.335 0.465
Ge 0.007 0.996 0.387
Ge 0.005 0.997 0.421
Ge 0.663 0.344 0.847
Ge 0.994 0.013 0.713
Ge 0.340 0.662 0.376
Ge 0.326 0.680 0.757
Ge 0.327 0.679 0.791
Ge 0.994 0.012 0.802
Ge 0.328 0.677 0.657
Ge 0.661 0.346 0.702
Ge 0.675 0.327 0.332
Ge 0.009 0.991 0.254
Ge 0.004 0.992 0.164
Ge 0.335 0.661 0.109
Ge 0.999 0.008 0.936
Ge 0.668 0.338 0.982
Ge 0.002 0.999 0.064
Ge 0.669 0.328 0.120
Ge 0.000 0.002 0.031
Ge 0.336 0.665 0.075
Ge 0.331 0.676 0.891
Ge 0.332 0.675 0.925
Ge 0.342 0.660 0.343
Ge 0.340 0.658 0.209
Ge 0.664 0.343 0.880
Ge 0.342 0.657 0.243
Ge 0.009 0.992 0.287
Ge 0.676 0.325 0.298
Ge 0.671 0.326 0.153
Ge 0.006 0.991 0.198
Mg has 8 neighbours at 2.55–3.22 Å (uncounted ones from 3.23); Ga has 4 to 7 neighbours at 2.43–2.92 Å; Ge has 4 to 7 neighbours at 2.43–2.83 Å.

A calculation below may use another cell or other axes, or relax the structure again.

## Powder patterns and thermal motion of polymorph F3

DFT here is VASP in r²SCAN+rVV10.

The phonons here are calculated in the learned interatomic potential that was used for the structure search.

A powder pattern is how a laboratory would recognise the phase. The lines' places follow from the cell by Bragg's law, λ = 2d sin θ, and their strengths from the structure factor F = Σ f·exp(−2π² g·U·g)·exp(2πi g·r), summed over the atoms. Here g is the reciprocal vector of length 1/d, r an atom's place, U its tensor of mean square displacements, and f its scattering strength. For X-rays f starts at the atomic number and falls with sin θ/λ, and for neutrons it's a fixed length, which doesn't grow with the atomic number. Both come from standard tables for neutral, natural atoms. The wavelength is set to λ = 1.5406 Å (copper Kα₁) throughout.

Polymorph F3 is an ensemble of orderings. Patterns were simulated for ordering F3-1 (P-6m2, 46 atoms) and ordering F3-5 (P1, 46 atoms), which stand for 77% and 23% of its weight at 300 K, each for itself and for any uncalculated orderings that are assigned to it. The drawn pattern is their sum with those weights. Each is a periodic ordering, so disorder within a crystal isn't included.

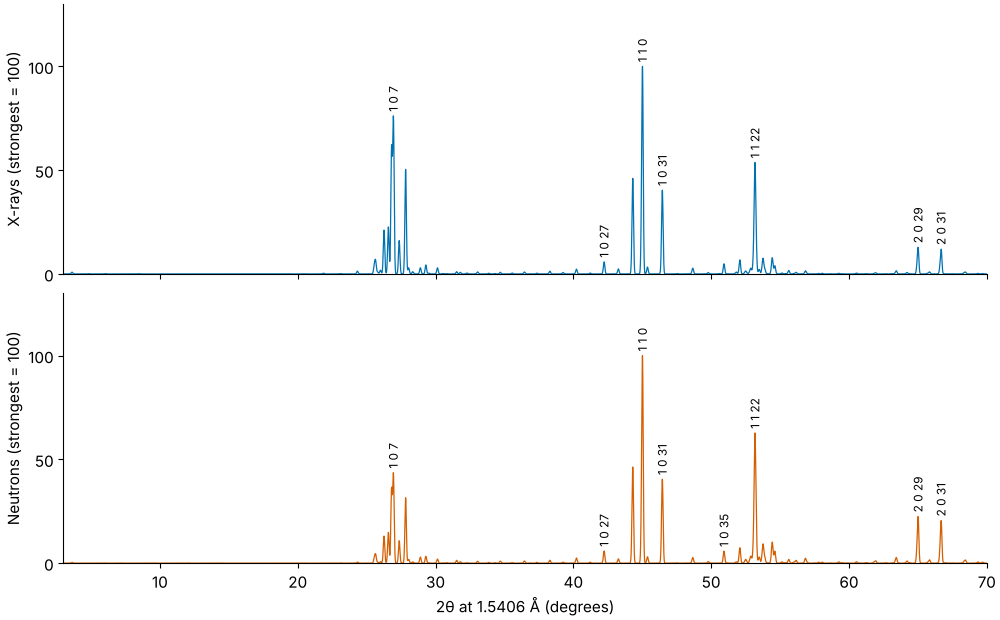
The calculated powder pattern of ordering F3-1 and ordering F3-5, added by their weights as separate crystallites, for X-rays (top) and neutrons (bottom). Lines are given a full width of 0.12°, and some strong peaks are labelled, in the conventional cell of ordering F3-1, by the reflection that adds the most at their top.

### Ordering F3-1

DFT's static cell, in P-6m2, has a = 4.024, b = 4.024 and c = 73.091 Å, with α = 90.0°, β = 90.0° and γ = 120.0°. No thermal expansion could be calculated for it, so that cell is used, and a warm sample's lines would shift.

Its harmonic phonons in the learned potential aren't all real as interpolated, so no thermal factors are applied, and the lines at high angles are too strong.

#### The strongest X-ray line, worked through

For 1 1 0, d = 2.0119 Å, so 2θ = 45.02° and sin θ/λ = 0.2485 per Å. Each element's sum is over its atoms in the calculated cell of 46, and holds their phases.

| Element | f (electrons) | Sum, real part | Imaginary part |
| --- | --- | --- | --- |
| Mg | 8.10 | 2.000 | 0.000 |
| Ga | 23.23 | 4.000 | 0.000 |
| Ge | 23.85 | 40.000 | 0.000 |

Adding f times each sum gives |F| = 1063.0 electrons. The line's strength is |F|² times the number of equivalent reflections, 6, times the Lorentz and polarisation factor (1 + cos²2θ)/(sin²θ·cos θ) = 11.1. Neutrons have the same form without the factor 1 + cos²2θ.

#### Lines

From 2θ = 3.1° to 70°, 49 distinct reflections reach 1% of the strongest for X-rays or for neutrons. Reflections that overlap are listed apart.

| h k l | d (Å) | 2θ (°) | Equivalents | X-ray F (electrons) | X-ray strength (strongest = 100) | Neutron F (fm) | Neutron strength (strongest = 100) |
| --- | --- | --- | --- | --- | --- | --- | --- |
| 0 0 20 | 3.6545 | 24.34 | 2 | 103.0 | 1.2 | 23.5 | 0.4 |
| 1 0 1 | 3.4808 | 25.57 | 12 | 66.0 | 2.6 | 18.9 | 1.5 |
| 1 0 2 | 3.4691 | 25.66 | 12 | 95.4 | 5.5 | 29.9 | 3.7 |
| 1 0 4 | 3.4231 | 26.01 | 12 | 53.5 | 1.7 | 12.7 | 0.7 |
| 1 0 5 | 3.3898 | 26.27 | 12 | 184.6 | 19.5 | 54.8 | 12.0 |
| 1 0 6 | 3.3504 | 26.58 | 12 | 194.9 | 21.2 | 59.7 | 13.9 |
| 0 0 22 | 3.3223 | 26.81 | 2 | 767.5 | 53.9 | 223.1 | 31.8 |
| 1 0 7 | 3.3056 | 26.95 | 12 | 356.4 | 69.0 | 102.0 | 39.5 |
| 1 0 8 | 3.2560 | 27.37 | 12 | 170.2 | 15.2 | 52.7 | 10.3 |
| 1 0 9 | 3.2024 | 27.84 | 12 | 303.8 | 46.8 | 90.4 | 29.2 |
| 0 0 23 | 3.1779 | 28.06 | 2 | 168.8 | 2.4 | 50.0 | 1.5 |
| 1 0 10 | 3.1456 | 28.35 | 12 | 45.7 | 1.0 | 12.7 | 0.6 |
| 1 0 11 | 3.0861 | 28.91 | 12 | 76.3 | 2.7 | 28.5 | 2.7 |
| 0 0 24 | 3.0454 | 29.30 | 2 | 227.3 | 3.9 | 73.7 | 2.9 |
| 1 0 13 | 2.9620 | 30.15 | 12 | 80.1 | 2.7 | 24.2 | 1.8 |
| 1 0 15 | 2.8345 | 31.54 | 12 | 50.8 | 1.0 | 21.3 | 1.3 |
| 1 0 21 | 2.4626 | 36.46 | 12 | 55.7 | 0.9 | 21.6 | 1.0 |
| 1 0 23 | 2.3481 | 38.30 | 12 | 70.1 | 1.2 | 26.0 | 1.3 |
| 1 0 25 | 2.2398 | 40.23 | 12 | 98.7 | 2.2 | 36.4 | 2.4 |
| 1 0 27 | 2.1378 | 42.24 | 12 | 165.1 | 5.6 | 58.3 | 5.6 |
| 1 0 28 | 2.0892 | 43.27 | 12 | 112.3 | 2.4 | 36.3 | 2.1 |
| 1 0 29 | 2.0422 | 44.32 | 12 | 489.8 | 44.0 | 170.4 | 44.2 |
| 1 1 0 | 2.0119 | 45.02 | 6 | 1063.0 | 100.0 | 367.3 | 100.0 |
| 1 0 30 | 1.9967 | 45.38 | 12 | 140.2 | 3.4 | 46.2 | 3.1 |
| 1 0 31 | 1.9528 | 46.46 | 12 | 484.3 | 38.7 | 166.0 | 38.7 |
| 1 0 33 | 1.8693 | 48.67 | 12 | 133.3 | 2.6 | 44.7 | 2.6 |
| 1 0 35 | 1.7913 | 50.94 | 12 | 191.4 | 4.9 | 69.4 | 5.8 |
| 1 0 36 | 1.7543 | 52.09 | 12 | 224.9 | 6.4 | 77.6 | 7.0 |
| 2 0 2 | 1.7404 | 52.54 | 12 | 77.5 | 0.7 | 29.9 | 1.0 |
| 2 0 5 | 1.7302 | 52.88 | 12 | 150.5 | 2.8 | 54.8 | 3.4 |
| 2 0 6 | 1.7248 | 53.05 | 12 | 159.1 | 3.1 | 59.7 | 4.0 |
| 1 1 22 | 1.7210 | 53.18 | 12 | 627.8 | 47.8 | 223.1 | 55.8 |
| 2 0 7 | 1.7186 | 53.26 | 12 | 291.8 | 10.3 | 102.0 | 11.6 |
| 1 0 37 | 1.7185 | 53.26 | 12 | 205.8 | 5.1 | 78.1 | 6.8 |
| 2 0 8 | 1.7116 | 53.50 | 12 | 139.3 | 2.3 | 52.7 | 3.1 |
| 2 0 9 | 1.7036 | 53.76 | 12 | 249.4 | 7.4 | 90.4 | 9.0 |
| 1 1 23 | 1.6999 | 53.89 | 12 | 138.6 | 2.3 | 50.0 | 2.7 |
| 1 0 38 | 1.6840 | 54.44 | 12 | 250.3 | 7.2 | 91.9 | 9.1 |
| 1 1 24 | 1.6787 | 54.63 | 12 | 187.3 | 4.0 | 73.7 | 5.8 |
| 1 0 39 | 1.6506 | 55.64 | 12 | 123.9 | 1.7 | 41.3 | 1.8 |
| 1 1 26 | 1.6361 | 56.17 | 12 | 86.5 | 0.8 | 36.0 | 1.3 |
| 1 0 40 | 1.6183 | 56.85 | 12 | 117.6 | 1.4 | 47.3 | 2.3 |
| 2 0 25 | 1.4967 | 61.95 | 12 | 83.7 | 0.6 | 36.4 | 1.2 |
| 2 0 27 | 1.4651 | 63.44 | 12 | 141.4 | 1.6 | 58.3 | 2.9 |
| 2 0 28 | 1.4492 | 64.22 | 12 | 96.6 | 0.7 | 36.3 | 1.1 |
| 2 0 29 | 1.4332 | 65.02 | 12 | 420.4 | 13.7 | 170.4 | 23.9 |
| 2 0 30 | 1.4173 | 65.85 | 12 | 120.4 | 1.1 | 46.2 | 1.7 |
| 2 0 31 | 1.4013 | 66.69 | 12 | 417.4 | 12.8 | 166.0 | 21.9 |
| 2 0 33 | 1.3694 | 68.46 | 12 | 116.1 | 0.9 | 44.7 | 1.5 |

### Ordering F3-5

DFT's static cell, in P1, has a = 4.029, b = 4.029 and c = 73.149 Å, with α = 90.0°, β = 90.0° and γ = 120.0°. No thermal expansion could be calculated for it, so that cell is used, and a warm sample's lines would shift.

Its harmonic phonons in the learned potential aren't all real as interpolated, so no thermal factors are applied, and the lines at high angles are too strong.

#### The strongest X-ray line, worked through

For 0 0 22, d = 3.3250 Å, so 2θ = 26.79° and sin θ/λ = 0.1504 per Å. Each element's sum is over its atoms in the calculated cell of 46, and holds their phases.

| Element | f (electrons) | Sum, real part | Imaginary part |
| --- | --- | --- | --- |
| Mg | 9.48 | 2.000 | −0.003 |
| Ga | 26.75 | −2.310 | 0.339 |
| Ge | 27.48 | −25.891 | −0.101 |

Adding f times each sum gives |F| = 754.2 electrons. The line's strength is |F|² times the number of equivalent reflections, 2, times the Lorentz and polarisation factor (1 + cos²2θ)/(sin²θ·cos θ) = 34.4. Neutrons have the same form without the factor 1 + cos²2θ.

#### Lines

From 2θ = 3.1° to 70°, 179 distinct reflections reach 1% of the strongest for X-rays or for neutrons. These are the 150 strongest. Reflections that overlap are listed apart.

| h k l | d (Å) | 2θ (°) | Equivalents | X-ray F (electrons) | X-ray strength (strongest = 100) | Neutron F (fm) | Neutron strength (strongest = 100) |
| --- | --- | --- | --- | --- | --- | --- | --- |
| 0 0 3 | 24.3830 | 3.62 | 2 | 12.4 | 1.6 | 3.2 | 1.0 |
| 0 0 20 | 3.6574 | 24.32 | 2 | 111.0 | 2.7 | 25.3 | 1.5 |
| 0 0 21 | 3.4833 | 25.55 | 2 | 89.8 | 1.6 | 27.2 | 1.6 |
| 0 1 −2 | 3.4738 | 25.62 | 2 | 94.7 | 1.7 | 29.3 | 1.8 |
| 0 1 2 | 3.4738 | 25.62 | 2 | 94.5 | 1.7 | 28.9 | 1.7 |
| 1 0 −2 | 3.4736 | 25.62 | 2 | 95.2 | 1.8 | 29.2 | 1.8 |
| 1 0 2 | 3.4736 | 25.62 | 2 | 94.9 | 1.7 | 29.4 | 1.8 |
| 1 −1 2 | 3.4732 | 25.63 | 2 | 98.1 | 1.9 | 30.1 | 1.9 |
| −1 1 2 | 3.4732 | 25.63 | 2 | 90.4 | 1.6 | 28.2 | 1.7 |
| 0 1 −5 | 3.3944 | 26.23 | 2 | 179.3 | 5.9 | 54.8 | 6.0 |
| 0 1 5 | 3.3943 | 26.23 | 2 | 194.3 | 6.9 | 58.0 | 6.7 |
| 1 0 −5 | 3.3942 | 26.24 | 2 | 190.8 | 6.7 | 56.8 | 6.4 |
| 1 0 5 | 3.3941 | 26.24 | 2 | 182.7 | 6.1 | 55.8 | 6.2 |
| 1 −1 5 | 3.3938 | 26.24 | 2 | 175.9 | 5.7 | 52.3 | 5.5 |
| −1 1 5 | 3.3938 | 26.24 | 2 | 199.4 | 7.3 | 60.9 | 7.4 |
| 0 1 −6 | 3.3549 | 26.55 | 2 | 200.0 | 7.2 | 61.0 | 7.3 |
| 0 1 6 | 3.3548 | 26.55 | 2 | 183.1 | 6.0 | 55.5 | 6.0 |
| 1 0 −6 | 3.3547 | 26.55 | 2 | 186.6 | 6.2 | 56.6 | 6.3 |
| 1 0 6 | 3.3546 | 26.55 | 2 | 196.1 | 6.9 | 59.9 | 7.0 |
| 1 −1 6 | 3.3543 | 26.55 | 2 | 210.5 | 7.9 | 63.7 | 7.9 |
| −1 1 6 | 3.3543 | 26.55 | 2 | 167.1 | 5.0 | 51.7 | 5.2 |
| 0 0 22 | 3.3250 | 26.79 | 2 | 754.2 | 100.0 | 218.0 | 91.2 |
| 0 1 −7 | 3.3100 | 26.91 | 2 | 349.1 | 21.2 | 98.4 | 18.4 |
| 0 1 7 | 3.3099 | 26.92 | 2 | 362.3 | 22.8 | 103.8 | 20.5 |
| 1 0 −7 | 3.3097 | 26.92 | 2 | 359.6 | 22.5 | 103.0 | 20.2 |
| 1 0 7 | 3.3097 | 26.92 | 2 | 352.7 | 21.7 | 99.5 | 18.8 |
| 1 −1 7 | 3.3094 | 26.92 | 2 | 341.9 | 20.3 | 97.8 | 18.2 |
| −1 1 7 | 3.3094 | 26.92 | 2 | 371.8 | 24.0 | 105.2 | 21.0 |
| 0 1 −8 | 3.2603 | 27.33 | 2 | 177.2 | 5.3 | 56.5 | 5.9 |
| 0 1 8 | 3.2602 | 27.33 | 2 | 148.2 | 3.7 | 44.1 | 3.6 |
| 1 0 −8 | 3.2601 | 27.33 | 2 | 153.9 | 4.0 | 45.8 | 3.9 |
| 1 0 8 | 3.2600 | 27.34 | 2 | 170.9 | 4.9 | 54.6 | 5.5 |
| 1 −1 8 | 3.2598 | 27.34 | 2 | 186.9 | 5.9 | 55.7 | 5.7 |
| −1 1 8 | 3.2597 | 27.34 | 2 | 131.8 | 2.9 | 42.9 | 3.4 |
| 0 1 −9 | 3.2066 | 27.80 | 2 | 302.0 | 14.8 | 89.5 | 14.3 |
| 0 1 9 | 3.2065 | 27.80 | 2 | 308.7 | 15.5 | 92.8 | 15.4 |
| 1 0 −9 | 3.2064 | 27.80 | 2 | 308.7 | 15.5 | 92.8 | 15.4 |
| 1 0 9 | 3.2063 | 27.80 | 2 | 302.6 | 14.9 | 89.6 | 14.4 |
| 1 −1 9 | 3.2061 | 27.80 | 2 | 300.4 | 14.7 | 90.2 | 14.5 |
| −1 1 9 | 3.2061 | 27.80 | 2 | 310.1 | 15.6 | 92.1 | 15.2 |
| 0 0 23 | 3.1804 | 28.03 | 2 | 213.8 | 7.3 | 64.1 | 7.2 |
| 0 1 −11 | 3.0900 | 28.87 | 2 | 81.2 | 1.0 | 30.6 | 1.6 |
| 1 0 11 | 3.0898 | 28.87 | 2 | 80.1 | 1.0 | 30.2 | 1.5 |
| −1 1 11 | 3.0895 | 28.88 | 2 | 80.3 | 1.0 | 30.3 | 1.5 |
| 0 0 24 | 3.0479 | 29.28 | 2 | 231.4 | 7.8 | 76.5 | 9.5 |
| 0 0 26 | 2.8134 | 31.78 | 2 | 111.8 | 1.5 | 40.2 | 2.2 |
| 0 1 −27 | 2.1400 | 42.19 | 2 | 165.9 | 1.8 | 58.0 | 2.8 |
| 1 0 −27 | 2.1400 | 42.20 | 2 | 160.4 | 1.7 | 55.8 | 2.6 |
| 0 1 27 | 2.1399 | 42.20 | 2 | 161.0 | 1.7 | 55.8 | 2.6 |
| 1 0 27 | 2.1399 | 42.20 | 2 | 166.9 | 1.8 | 58.2 | 2.8 |
| 1 −1 27 | 2.1399 | 42.20 | 2 | 155.3 | 1.6 | 54.2 | 2.4 |
| −1 1 27 | 2.1398 | 42.20 | 2 | 173.7 | 2.0 | 60.5 | 3.0 |
| 0 1 −29 | 2.0443 | 44.27 | 2 | 494.5 | 14.4 | 170.9 | 22.2 |
| 1 0 −29 | 2.0442 | 44.27 | 2 | 483.0 | 13.7 | 169.0 | 21.7 |
| 0 1 29 | 2.0442 | 44.27 | 2 | 484.7 | 13.8 | 169.6 | 21.9 |
| 1 0 29 | 2.0442 | 44.27 | 2 | 497.2 | 14.5 | 171.8 | 22.5 |
| 1 −1 29 | 2.0441 | 44.28 | 2 | 471.3 | 13.0 | 164.9 | 20.7 |
| −1 1 29 | 2.0441 | 44.28 | 2 | 508.0 | 15.2 | 175.5 | 23.4 |
| 1 1 0 | 2.0147 | 44.96 | 2 | 1063.3 | 64.2 | 367.2 | 100.0 |
| 1 −2 0 | 2.0145 | 44.96 | 2 | 1055.2 | 63.2 | 364.5 | 98.5 |
| 2 −1 0 | 2.0144 | 44.96 | 2 | 1057.1 | 63.4 | 365.1 | 98.8 |
| 1 −1 30 | 1.9986 | 45.34 | 2 | 145.5 | 1.2 | 48.2 | 1.7 |
| 0 1 −31 | 1.9547 | 46.42 | 2 | 484.5 | 12.4 | 166.9 | 19.5 |
| 1 0 −31 | 1.9547 | 46.42 | 2 | 489.5 | 12.6 | 168.0 | 19.8 |
| 0 1 31 | 1.9547 | 46.42 | 2 | 489.2 | 12.6 | 168.0 | 19.8 |
| 1 0 31 | 1.9546 | 46.42 | 2 | 484.7 | 12.4 | 167.0 | 19.6 |
| 1 −1 31 | 1.9546 | 46.42 | 2 | 490.6 | 12.7 | 168.5 | 19.9 |
| −1 1 31 | 1.9546 | 46.42 | 2 | 480.0 | 12.2 | 165.3 | 19.2 |
| 1 −1 33 | 1.8710 | 48.62 | 2 | 145.2 | 1.0 | 47.6 | 1.5 |
| 0 1 −35 | 1.7930 | 50.89 | 2 | 174.9 | 1.3 | 64.3 | 2.5 |
| 1 0 −35 | 1.7930 | 50.89 | 2 | 170.4 | 1.2 | 62.0 | 2.3 |
| 0 1 35 | 1.7930 | 50.89 | 2 | 168.2 | 1.2 | 61.2 | 2.2 |
| 1 0 35 | 1.7929 | 50.89 | 2 | 172.4 | 1.3 | 63.3 | 2.4 |
| 1 −1 35 | 1.7929 | 50.89 | 2 | 191.4 | 1.6 | 69.3 | 2.9 |
| −1 1 35 | 1.7929 | 50.89 | 2 | 152.5 | 1.0 | 56.4 | 1.9 |
| 0 1 −36 | 1.7560 | 52.04 | 2 | 231.2 | 2.2 | 81.1 | 3.8 |
| 1 0 −36 | 1.7559 | 52.04 | 2 | 248.3 | 2.5 | 86.3 | 4.3 |
| 0 1 36 | 1.7559 | 52.04 | 2 | 251.1 | 2.6 | 87.4 | 4.4 |
| 1 0 36 | 1.7559 | 52.04 | 2 | 234.9 | 2.2 | 82.4 | 3.9 |
| 1 −1 36 | 1.7559 | 52.04 | 2 | 221.3 | 2.0 | 76.5 | 3.4 |
| −1 1 36 | 1.7558 | 52.04 | 2 | 258.5 | 2.7 | 90.9 | 4.8 |
| 0 2 −5 | 1.7325 | 52.80 | 2 | 140.5 | 0.8 | 51.0 | 1.5 |
| 0 2 5 | 1.7325 | 52.80 | 2 | 165.3 | 1.1 | 61.9 | 2.2 |
| 2 0 −5 | 1.7324 | 52.80 | 2 | 160.0 | 1.0 | 59.9 | 2.0 |
| 2 0 5 | 1.7324 | 52.80 | 2 | 146.3 | 0.8 | 53.5 | 1.6 |
| −2 2 5 | 1.7322 | 52.81 | 2 | 169.2 | 1.1 | 62.0 | 2.2 |
| 0 2 −6 | 1.7272 | 52.97 | 2 | 174.5 | 1.2 | 64.7 | 2.4 |
| 2 0 −6 | 1.7271 | 52.98 | 2 | 139.9 | 0.8 | 52.9 | 1.6 |
| 2 0 6 | 1.7271 | 52.98 | 2 | 169.1 | 1.1 | 62.7 | 2.2 |
| 2 −2 6 | 1.7269 | 52.98 | 2 | 184.9 | 1.3 | 68.6 | 2.6 |
| 1 1 −22 | 1.7231 | 53.11 | 2 | 617.2 | 14.8 | 218.0 | 26.6 |
| 1 1 22 | 1.7231 | 53.11 | 2 | 616.7 | 14.8 | 217.9 | 26.6 |
| 1 −2 22 | 1.7230 | 53.11 | 2 | 632.5 | 15.5 | 223.6 | 28.0 |
| −1 2 22 | 1.7229 | 53.11 | 2 | 591.1 | 13.6 | 208.5 | 24.4 |
| −2 1 22 | 1.7229 | 53.12 | 2 | 592.6 | 13.6 | 209.1 | 24.5 |
| 2 −1 22 | 1.7229 | 53.12 | 2 | 633.6 | 15.6 | 224.0 | 28.1 |
| 0 2 −7 | 1.7210 | 53.18 | 2 | 277.2 | 3.0 | 96.7 | 5.2 |
| 0 2 7 | 1.7210 | 53.18 | 2 | 306.7 | 3.6 | 106.0 | 6.3 |
| 2 0 −7 | 1.7209 | 53.18 | 2 | 302.0 | 3.5 | 104.3 | 6.1 |
| 2 0 7 | 1.7208 | 53.18 | 2 | 282.9 | 3.1 | 98.8 | 5.5 |
| 2 −2 7 | 1.7207 | 53.19 | 2 | 265.9 | 2.7 | 91.2 | 4.6 |
| −2 2 7 | 1.7207 | 53.19 | 2 | 307.4 | 3.7 | 107.7 | 6.5 |
| 0 1 −37 | 1.7202 | 53.21 | 2 | 200.8 | 1.6 | 75.1 | 3.1 |
| 1 0 −37 | 1.7201 | 53.21 | 2 | 164.0 | 1.0 | 63.5 | 2.2 |
| 0 1 37 | 1.7201 | 53.21 | 2 | 159.4 | 1.0 | 61.8 | 2.1 |
| 1 0 37 | 1.7201 | 53.21 | 2 | 196.9 | 1.5 | 73.7 | 3.0 |
| 1 −1 37 | 1.7201 | 53.21 | 2 | 191.4 | 1.4 | 73.6 | 3.0 |
| −1 1 37 | 1.7200 | 53.21 | 2 | 173.2 | 1.2 | 64.8 | 2.3 |
| 0 2 −8 | 1.7139 | 53.42 | 2 | 157.3 | 0.9 | 57.3 | 1.8 |
| 2 0 8 | 1.7137 | 53.42 | 2 | 148.4 | 0.8 | 54.1 | 1.6 |
| 2 −2 8 | 1.7136 | 53.43 | 2 | 175.2 | 1.2 | 67.4 | 2.5 |
| 0 2 −9 | 1.7059 | 53.68 | 2 | 246.1 | 2.3 | 90.0 | 4.5 |
| 0 2 9 | 1.7059 | 53.69 | 2 | 254.4 | 2.5 | 92.0 | 4.7 |
| 2 0 −9 | 1.7058 | 53.69 | 2 | 254.6 | 2.5 | 92.1 | 4.7 |
| 2 0 9 | 1.7058 | 53.69 | 2 | 247.3 | 2.3 | 90.4 | 4.5 |
| 2 −2 9 | 1.7057 | 53.69 | 2 | 238.1 | 2.1 | 85.6 | 4.0 |
| −2 2 9 | 1.7056 | 53.70 | 2 | 257.3 | 2.5 | 94.3 | 4.9 |
| 1 1 −23 | 1.7020 | 53.82 | 2 | 167.8 | 1.1 | 61.2 | 2.1 |
| 1 1 23 | 1.7019 | 53.82 | 2 | 183.5 | 1.3 | 66.9 | 2.5 |
| −1 2 23 | 1.7018 | 53.83 | 2 | 241.8 | 2.2 | 88.2 | 4.3 |
| −2 1 23 | 1.7018 | 53.83 | 2 | 234.6 | 2.1 | 85.6 | 4.0 |
| 0 1 −38 | 1.6856 | 54.39 | 2 | 262.7 | 2.5 | 96.9 | 5.1 |
| 1 0 −38 | 1.6855 | 54.39 | 2 | 264.7 | 2.6 | 96.7 | 5.0 |
| 0 1 38 | 1.6855 | 54.39 | 2 | 266.6 | 2.6 | 97.4 | 5.1 |
| 1 0 38 | 1.6855 | 54.39 | 2 | 264.5 | 2.6 | 97.5 | 5.1 |
| 1 −1 38 | 1.6855 | 54.39 | 2 | 250.0 | 2.3 | 91.1 | 4.5 |
| −1 1 38 | 1.6855 | 54.39 | 2 | 275.2 | 2.8 | 101.6 | 5.6 |
| 1 1 −24 | 1.6807 | 54.56 | 2 | 198.2 | 1.4 | 79.1 | 3.4 |
| 1 1 24 | 1.6807 | 54.56 | 2 | 183.6 | 1.2 | 73.8 | 2.9 |
| 1 −2 24 | 1.6806 | 54.56 | 2 | 200.3 | 1.5 | 79.9 | 3.4 |
| −1 2 24 | 1.6806 | 54.56 | 2 | 174.4 | 1.1 | 70.4 | 2.7 |
| −2 1 24 | 1.6805 | 54.56 | 2 | 182.4 | 1.2 | 73.4 | 2.9 |
| 2 −1 24 | 1.6805 | 54.56 | 2 | 193.8 | 1.4 | 77.5 | 3.2 |
| 1 0 −40 | 1.6198 | 56.79 | 2 | 141.0 | 0.7 | 55.7 | 1.6 |
| 0 1 40 | 1.6198 | 56.79 | 2 | 140.1 | 0.7 | 55.3 | 1.5 |
| 1 −1 40 | 1.6197 | 56.79 | 2 | 136.4 | 0.6 | 54.0 | 1.5 |
| 0 2 27 | 1.4669 | 63.35 | 2 | 149.6 | 0.6 | 60.8 | 1.6 |
| 2 0 −27 | 1.4668 | 63.36 | 2 | 147.8 | 0.6 | 60.2 | 1.5 |
| 0 2 −29 | 1.4350 | 64.93 | 2 | 402.5 | 4.0 | 163.9 | 11.1 |
| 0 2 29 | 1.4349 | 64.94 | 2 | 437.4 | 4.7 | 176.0 | 12.8 |
| 2 0 −29 | 1.4349 | 64.94 | 2 | 434.2 | 4.7 | 174.8 | 12.6 |
| 2 0 29 | 1.4349 | 64.94 | 2 | 407.0 | 4.1 | 165.8 | 11.3 |
| 2 −2 29 | 1.4348 | 64.94 | 2 | 409.4 | 4.2 | 165.1 | 11.2 |
| −2 2 29 | 1.4348 | 64.94 | 2 | 421.9 | 4.4 | 171.8 | 12.2 |
| 0 2 −31 | 1.4029 | 66.60 | 2 | 422.3 | 4.2 | 168.1 | 11.2 |
| 0 2 31 | 1.4029 | 66.61 | 2 | 413.4 | 4.0 | 165.0 | 10.8 |
| 2 0 −31 | 1.4029 | 66.61 | 2 | 414.6 | 4.0 | 165.5 | 10.9 |
| 2 0 31 | 1.4028 | 66.61 | 2 | 423.6 | 4.2 | 168.8 | 11.3 |
| 2 −2 31 | 1.4028 | 66.61 | 2 | 415.6 | 4.1 | 166.0 | 11.0 |
| −2 2 31 | 1.4028 | 66.62 | 2 | 415.6 | 4.1 | 165.4 | 10.9 |

### Limits

Texture, absorption, anomalous scattering and diffuse scattering are left out. No thermal factors or expansion could be calculated for ordering F3-1, since too many of its interpolated phonons in the learned potential are imaginary. No thermal factors or expansion could be calculated for ordering F3-5, since too many of its interpolated phonons in the learned potential are imaginary. Each ordering is periodic, so lines that come only from its order would be weaker, broader or absent in a disordered sample.

DFT did not finish relaxing ordering F3-1, so its peaks' angles, and their shifts in the learned potential's cell, are for a cell that isn't at DFT's minimum.
